# Simulated properties of NaB4SbF16, polymorph F2

The nominal charges in NaB4SbF16 are Na +1, B +3, Sb +3 and F -1. A structure search gave the polymorphs and their orderings their names. “The learned potential” is the interatomic potential of that search. These logs supplement a report on the compound, whose other calculations supply the inputs that aren't derived here.

F2-1, one ordering of polymorph F2, as relaxed in r²SCAN+rVV10 with no U, in fractional coordinates:
P1; a 4.706, b 9.489, c 12.279, α 97.8, β 90.1, γ 90.9
Na 0.387 0.724 0.225
Na 0.891 0.720 0.719
B 0.235 0.354 0.404
B 0.806 0.686 0.013
B 0.926 0.470 0.247
B 0.893 0.974 0.327
B 0.737 0.347 0.909
B 0.304 0.687 0.505
B 0.395 0.459 0.749
B 0.432 0.954 0.823
Sb 0.564 0.101 0.116
Sb 0.085 0.095 0.614
F 0.131 0.308 0.498
F 0.787 0.355 0.190
F 0.766 0.590 0.265
F 0.771 0.093 0.281
F 0.947 0.091 0.064
F 0.582 0.896 0.119
F 0.228 0.717 0.408
F 0.045 0.715 0.068
F 0.297 0.247 0.323
F 0.591 0.625 0.057
F 0.013 0.034 0.430
F 0.107 0.921 0.258
F 0.442 0.456 0.425
F 0.189 0.496 0.206
F 0.975 0.431 0.363
F 0.685 0.878 0.342
F 0.560 0.283 0.978
F 0.363 0.320 0.703
F 0.145 0.528 0.770
F 0.275 0.064 0.780
F 0.472 0.075 0.567
F 0.071 0.888 0.602
F 0.782 0.723 0.914
F 0.123 0.618 0.562
F 0.831 0.258 0.822
F 0.555 0.728 0.546
F 0.464 0.999 0.937
F 0.695 0.942 0.772
F 0.939 0.434 0.963
F 0.585 0.533 0.694
F 0.528 0.454 0.862
F 0.283 0.828 0.806
Na has 8 F at 2.25–2.65 Å; B has 3 or 4 F at 1.31–1.59 Å; Sb has 3 or 4 F at 1.91–2.28 Å (uncounted ones from 2.32).
By those neighbours, no two Na share an anion; the B polyhedra share corners with one another and form isolated groups; no two Sb share an anion. All the bonds between cations and anions together form sheets.

A calculation below may use another cell or other axes, or relax the structure again.

## Inelastic neutron scattering of polymorph F2

The phonons here are calculated in the learned interatomic potential that was used for the structure search.

A neutron that creates a phonon loses that phonon's energy, so the scattering at each momentum transfer Q maps the spectrum. For one mode of angular frequency ω and eigenvector e, the strength is |Σ b·exp(−Q·U·Q/2)·(Q·e)/√m|²·(n + 1)·ħ/(2ω). Σ runs over the primitive cell's N atoms, b is the natural element's coherent scattering length in pymatgen's table, U the atom's mean square displacement, m its mass and n the mode's occupation. The dynamical matrix is taken at Q with the atoms' positions in its phases, so e already holds the phase factor through which the atoms interfere. S(Q, E) is the sum of the strengths in an energy bin, averaged over the directions of Q, and divided by N and by the bin's width. Modes under 0.1 THz are left out.

Polymorph F2's values are those of ordering F2-1 (P1, 44 atoms) alone. It stands for 100% of the weight at 300 K, which is its own and that of any other orderings that weren't calculated and are assigned to it. It is periodic, so disorder among the sites isn't included.

### Polymorph F2

The phonons are the learned potential's, from a supercell of 2728 atoms. In each of 40 shells of Q, 0.25 1/Å thick, 100 vectors were drawn at random. The table gives S(Q, E) in thousandths of fm² per meV and atom, averaged over ranges of Q in 1/Å. Empty rows are skipped. Below the optical modes the scattering comes from few of the vectors, and is the least sure. Warming fills the low modes, but its thermal factor also weakens every one-phonon line, so the warm spectrum can lie under the cold one at high energies.

| Energy (meV) | 20 K, Q 0 to 2 | 20 K, Q 2 to 4 | 20 K, Q 4 to 6 | 20 K, Q 6 to 8 | 20 K, Q 8 to 10 | 300 K, Q 2 to 10 |
| --- | --- | --- | --- | --- | --- | --- |
| 0.0 to 2.6 | 2.6 | 24.6 | 55.3 | 86.3 | 138.6 | 169.2 |
| 2.6 to 5.2 | 11.2 | 96.6 | 266.3 | 393.4 | 580.8 | 464.8 |
| 5.2 to 7.7 | 11.8 | 97.9 | 249.8 | 396.1 | 539.3 | 325.3 |
| 7.7 to 10.3 | 13.1 | 85.1 | 213.0 | 337.0 | 480.6 | 218.4 |
| 10.3 to 12.9 | 9.8 | 60.5 | 147.7 | 241.6 | 330.2 | 131.3 |
| 12.9 to 15.5 | 7.3 | 46.6 | 114.6 | 184.7 | 255.6 | 92.6 |
| 15.5 to 18.1 | 5.3 | 34.1 | 81.5 | 127.3 | 181.6 | 58.1 |
| 18.1 to 20.7 | 2.1 | 13.9 | 33.2 | 54.2 | 74.0 | 23.1 |
| 20.7 to 23.2 | 1.4 | 10.0 | 24.0 | 40.8 | 55.8 | 16.7 |
| 23.2 to 25.8 | 1.7 | 9.0 | 22.2 | 37.9 | 54.6 | 15.1 |
| 25.8 to 28.4 | 1.4 | 6.7 | 17.7 | 29.3 | 40.0 | 10.7 |
| 28.4 to 31.0 | 1.0 | 5.6 | 12.6 | 22.2 | 31.1 | 8.5 |
| 31.0 to 33.6 | 1.2 | 6.3 | 15.8 | 27.3 | 36.6 | 7.8 |
| 33.6 to 36.1 | 2.4 | 11.6 | 29.7 | 48.4 | 62.2 | 12.0 |
| 36.1 to 38.7 | 0.4 | 2.1 | 6.2 | 9.1 | 11.6 | 2.2 |
| 41.3 to 43.9 | 0.7 | 3.5 | 9.2 | 15.8 | 18.5 | 3.3 |
| 43.9 to 46.5 | 1.2 | 5.8 | 16.9 | 25.2 | 32.4 | 5.7 |
| 46.5 to 49.1 | 0.3 | 1.4 | 4.4 | 6.6 | 8.1 | 1.4 |
| 49.1 to 51.6 | 0.3 | 1.5 | 4.5 | 6.8 | 9.3 | 1.5 |
| 51.6 to 54.2 | 0.3 | 1.4 | 4.6 | 7.3 | 9.6 | 1.6 |
| 56.8 to 59.4 | 0.6 | 3.3 | 15.5 | 21.1 | 27.1 | 4.6 |
| 59.4 to 62.0 | 0.9 | 4.2 | 20.5 | 29.0 | 38.1 | 6.1 |
| 62.0 to 64.5 | 0.5 | 2.4 | 12.0 | 15.7 | 23.3 | 3.9 |
| 64.5 to 67.1 | 1.1 | 5.6 | 23.4 | 33.0 | 45.0 | 8.5 |
| 67.1 to 69.7 | 0.5 | 3.0 | 11.1 | 16.0 | 22.3 | 4.3 |
| 69.7 to 72.3 | 0.5 | 3.6 | 13.4 | 19.3 | 28.4 | 5.2 |
| 72.3 to 74.9 | 0.1 | 1.7 | 5.2 | 7.4 | 11.1 | 2.3 |
| 74.9 to 77.4 | 0.2 | 2.1 | 4.9 | 7.4 | 10.6 | 2.2 |
| 77.4 to 80.0 | 0.3 | 3.0 | 7.2 | 13.0 | 16.2 | 3.4 |
| 80.0 to 82.6 | 0.1 | 0.6 | 1.3 | 2.2 | 3.2 | 0.6 |
| 87.8 to 90.4 | 0.5 | 1.5 | 6.5 | 10.4 | 11.9 | 2.3 |
| 92.9 to 95.5 | 0.3 | 0.7 | 2.8 | 4.9 | 5.4 | 1.2 |
| 95.5 to 98.1 | 0.3 | 0.7 | 2.7 | 4.5 | 5.2 | 1.1 |
| 103.3 to 105.8 | 0.6 | 1.3 | 5.0 | 8.0 | 10.3 | 1.8 |
| 108.4 to 111.0 | 0.5 | 1.3 | 4.4 | 7.4 | 8.4 | 1.5 |
| 111.0 to 113.6 | 0.1 | 1.0 | 1.5 | 3.2 | 4.3 | 1.1 |
| 113.6 to 116.2 | 0.1 | 0.5 | 1.2 | 2.2 | 3.0 | 0.8 |
| 116.2 to 118.8 | 0.1 | 1.0 | 1.6 | 4.0 | 4.5 | 1.3 |
| 118.8 to 121.3 | 0.2 | 1.6 | 3.0 | 6.2 | 8.1 | 1.8 |
| 121.3 to 123.9 | 0.2 | 1.3 | 2.4 | 5.1 | 6.4 | 1.4 |
| 131.7 to 134.2 | 0.0 | 0.5 | 0.7 | 1.2 | 1.9 | 0.5 |
| 134.2 to 136.8 | 0.2 | 2.0 | 2.8 | 6.4 | 9.8 | 2.1 |
| 136.8 to 139.4 | 0.0 | 0.2 | 0.4 | 1.1 | 1.4 | 0.3 |
| 144.6 to 147.2 | 0.1 | 0.9 | 1.2 | 3.2 | 4.1 | 0.8 |
| 147.2 to 149.7 | 0.3 | 3.5 | 4.6 | 10.8 | 14.5 | 2.9 |
| 149.7 to 152.3 | 0.2 | 3.0 | 4.0 | 9.6 | 13.3 | 2.5 |
| 152.3 to 154.9 | 0.1 | 1.5 | 1.9 | 4.5 | 6.5 | 1.2 |
| 154.9 to 157.5 | 0.1 | 1.9 | 2.4 | 5.7 | 7.8 | 1.5 |
| 157.5 to 160.1 | 0.1 | 1.4 | 1.8 | 4.1 | 6.3 | 1.1 |
| 160.1 to 162.6 | 0.0 | 0.4 | 0.6 | 1.4 | 1.6 | 0.3 |
| 162.6 to 165.2 | 0.0 | 0.0 | 0.0 | 0.2 | 0.2 | 0.0 |
| 178.1 to 180.7 | 0.2 | 2.3 | 3.0 | 6.6 | 9.6 | 1.8 |
| 180.7 to 183.3 | 0.1 | 1.7 | 2.1 | 5.0 | 6.7 | 1.3 |
| 183.3 to 185.9 | 0.0 | 0.3 | 0.5 | 1.0 | 1.3 | 0.3 |

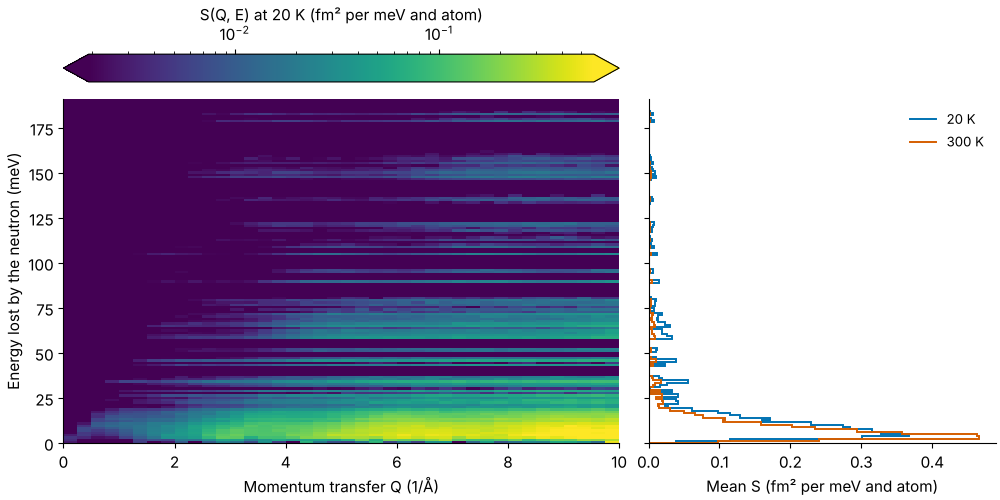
The coherent one-phonon scattering by a powder of F2 at 20 K (left, on a logarithmic scale), and its mean over Q from 2 to 10 1/Å at two temperatures (right). The speckle comes from sampling 100 vectors in each shell of Q.

These are the peaks of the mean spectrum at 20 K. A peak is a bin, 1.29 meV wide, that stands over three combined standard errors above the dip between it and any higher one. The search starts after the first bin that lies wholly above 0.1 THz, and at most the ten highest are listed.

| Energy (meV) | THz | S (fm² per meV and atom) | Standard error of S over ten batches of directions |
| --- | --- | --- | --- |
| 4.5 | 1.09 | 0.3677 | ±0.0028 |
| 13.6 | 3.28 | 0.1714 | ±0.0017 |
| 22.6 | 5.46 | 0.0417 | ±0.0006 |
| 26.5 | 6.40 | 0.0418 | ±0.0005 |
| 29.0 | 7.02 | 0.0332 | ±0.0004 |
| 34.2 | 8.27 | 0.0563 | ±0.0010 |
| 43.2 | 10.46 | 0.0235 | ±0.0003 |
| 45.8 | 11.08 | 0.0383 | ±0.0006 |
| 58.7 | 14.20 | 0.0335 | ±0.0003 |
| 65.2 | 15.76 | 0.0306 | ±0.0005 |

### Limits

As a test, six supercells were drawn from the harmonic phonons' own distribution of displacements, with zero-point motion. This is the rms force that the harmonic constants miss in them, as a share of the whole, at the first of 100, 300 and 600 K where it passes 40%. The test's supercell is smaller than the phonons', and has harmonic constants of its own. A large share need not shift an element's mean frequency much.

| T (K) | All atoms of F2 | B | F | Na | Sb |
| --- | --- | --- | --- | --- | --- |
| 300 | 53% | 33% | 63% | 53% | 33% |

The bars cover the sampling alone. Incoherent scattering, absorption, scattering by several phonons and the modes' widths are left out, as is which Q and E an instrument can reach. With the force constants interpolated between the supercell's own wave vectors, F2 has imaginary modes down to 0.40i THz, which are left out of any sum that meets them. At q = (1/21, −2/21, 1/7) in the conventional cell's reciprocal axes, interpolation gives 0.40i THz, and a supercell that holds that wave vector gives 0.31 THz. So that mode is an artefact of the interpolation. False softness tends to overstate the atoms' thermal motion, and makes other values that hang on the lowest modes less sure. In F2 53% of the rms force at 300 K isn't harmonic, so its values at that temperature and above are rough. No separate long-range electric term is added to the phonons, so the splitting of longitudinal from transverse optical modes is missing at Γ and rough near it. Neutrons are strongly absorbed by natural B, and that absorption is left out.

## Powder patterns and thermal motion of polymorph F2

DFT here is VASP in r²SCAN+rVV10.

The phonons here are calculated in the learned interatomic potential that was used for the structure search.

A powder pattern is how a laboratory would recognise the phase. The lines' places follow from the cell by Bragg's law, λ = 2d sin θ, and their strengths from the structure factor F = Σ f·exp(−2π² g·U·g)·exp(2πi g·r), summed over the atoms. Here g is the reciprocal vector of length 1/d, r an atom's place, U its tensor of mean square displacements, and f its scattering strength. For X-rays f starts at the atomic number and falls with sin θ/λ, and for neutrons it's a fixed length, which doesn't grow with the atomic number. Both come from standard tables for neutral, natural atoms. The wavelength is set to λ = 1.5406 Å (copper Kα₁) throughout.

Polymorph F2's values are those of ordering F2-1 (P1, 44 atoms) alone. It stands for 100% of the weight at 300 K, which is its own and that of any other orderings that weren't calculated and are assigned to it. It is periodic, so disorder among the sites isn't included.

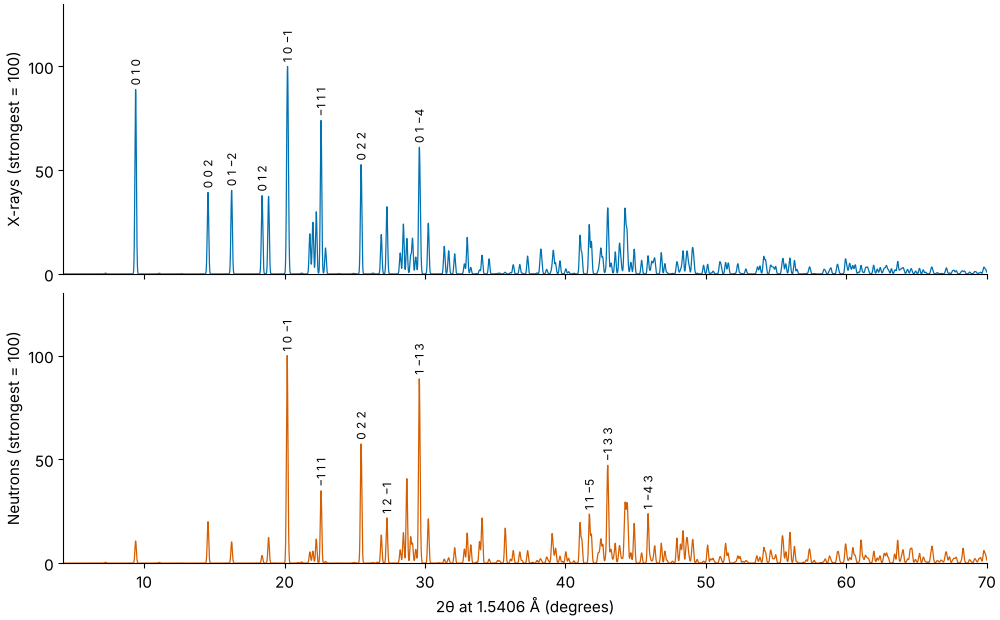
The calculated powder pattern of F2, for X-rays (top) and neutrons (bottom). Lines are given a full width of 0.12°, and some strong peaks are labelled, in the conventional cell of F2, by the reflection that adds the most at their top.

### Polymorph F2

DFT's static cell, in P1, has a = 4.706, b = 9.489 and c = 12.279 Å, with α = 97.8°, β = 90.1° and γ = 90.9°. No thermal expansion could be calculated for it, so that cell is used, and a warm sample's lines would shift.

#### Thermal motion

An atom of mass m has U = Σ E·e·e*/(m·ω²), averaged over the mesh's wave vectors and summed over the branches, where E is a mode's energy with its zero-point part and e the atom's part of its eigenvector. These come from the learned potential's harmonic phonons, on a mesh of 12×6×4. A finite mesh misses a little of the longest waves' motion. At 300 K the distinct sites have the following, in Å², with B = 8π²U for the mean.

| Element and Wyckoff letter | x | y | z | Least U | Middle | Greatest | Mean U | B |
| --- | --- | --- | --- | --- | --- | --- | --- | --- |
| B a | 0.2351 | 0.3535 | 0.4042 | 0.0176 | 0.0247 | 0.0296 | 0.0240 | 1.89 |
| B a | 0.8065 | 0.6862 | 0.0133 | 0.0212 | 0.0279 | 0.0317 | 0.0269 | 2.12 |
| B a | 0.9260 | 0.4702 | 0.2469 | 0.0180 | 0.0185 | 0.0405 | 0.0256 | 2.02 |
| B a | 0.8929 | 0.9745 | 0.3269 | 0.0126 | 0.0175 | 0.0305 | 0.0202 | 1.60 |
| B a | 0.7374 | 0.3473 | 0.9092 | 0.0191 | 0.0231 | 0.0388 | 0.0270 | 2.13 |
| B a | 0.3045 | 0.6867 | 0.5053 | 0.0201 | 0.0272 | 0.0400 | 0.0291 | 2.30 |
| B a | 0.3949 | 0.4592 | 0.7492 | 0.0164 | 0.0169 | 0.0351 | 0.0228 | 1.80 |
| B a | 0.4322 | 0.9543 | 0.8225 | 0.0137 | 0.0176 | 0.0276 | 0.0196 | 1.55 |
| F a | 0.1305 | 0.3079 | 0.4981 | 0.0178 | 0.0397 | 0.0659 | 0.0411 | 3.25 |
| F a | 0.7866 | 0.3552 | 0.1899 | 0.0193 | 0.0453 | 0.0887 | 0.0511 | 4.04 |
| F a | 0.7664 | 0.5900 | 0.2646 | 0.0162 | 0.0559 | 0.0725 | 0.0482 | 3.80 |
| F a | 0.7706 | 0.0935 | 0.2813 | 0.0151 | 0.0203 | 0.0412 | 0.0255 | 2.01 |
| F a | 0.9468 | 0.0912 | 0.0637 | 0.0192 | 0.0387 | 0.0519 | 0.0366 | 2.89 |
| F a | 0.5815 | 0.8957 | 0.1188 | 0.0179 | 0.0242 | 0.0418 | 0.0280 | 2.21 |
| F a | 0.2284 | 0.7167 | 0.4075 | 0.0200 | 0.0387 | 0.0451 | 0.0346 | 2.73 |
| F a | 0.0450 | 0.7148 | 0.0683 | 0.0236 | 0.0485 | 0.0794 | 0.0505 | 3.99 |
| F a | 0.2971 | 0.2473 | 0.3226 | 0.0203 | 0.0450 | 0.0631 | 0.0428 | 3.38 |
| F a | 0.5906 | 0.6250 | 0.0575 | 0.0217 | 0.0281 | 0.0609 | 0.0369 | 2.91 |
| F a | 0.0135 | 0.0337 | 0.4302 | 0.0123 | 0.0362 | 0.0614 | 0.0366 | 2.89 |
| F a | 0.1072 | 0.9206 | 0.2582 | 0.0176 | 0.0332 | 0.0920 | 0.0476 | 3.76 |
| F a | 0.4417 | 0.4562 | 0.4249 | 0.0220 | 0.0456 | 0.0643 | 0.0440 | 3.47 |
| F a | 0.1892 | 0.4955 | 0.2060 | 0.0233 | 0.0362 | 0.0554 | 0.0383 | 3.02 |
| F a | 0.9753 | 0.4306 | 0.3627 | 0.0169 | 0.0241 | 0.0459 | 0.0290 | 2.29 |
| F a | 0.6849 | 0.8778 | 0.3421 | 0.0225 | 0.0315 | 0.0868 | 0.0469 | 3.71 |
| F a | 0.5603 | 0.2832 | 0.9777 | 0.0191 | 0.0650 | 0.1059 | 0.0633 | 5.00 |
| F a | 0.3630 | 0.3196 | 0.7028 | 0.0164 | 0.0404 | 0.0865 | 0.0478 | 3.77 |
| F a | 0.1449 | 0.5279 | 0.7702 | 0.0189 | 0.0390 | 0.0701 | 0.0427 | 3.37 |
| F a | 0.2747 | 0.0637 | 0.7800 | 0.0150 | 0.0223 | 0.0407 | 0.0260 | 2.05 |
| F a | 0.4717 | 0.0746 | 0.5665 | 0.0199 | 0.0324 | 0.0367 | 0.0297 | 2.34 |
| F a | 0.0708 | 0.8877 | 0.6024 | 0.0163 | 0.0271 | 0.0415 | 0.0283 | 2.24 |
| F a | 0.7819 | 0.7226 | 0.9139 | 0.0213 | 0.0415 | 0.0565 | 0.0398 | 3.14 |
| F a | 0.1233 | 0.6183 | 0.5623 | 0.0203 | 0.0259 | 0.0460 | 0.0307 | 2.43 |
| F a | 0.8307 | 0.2581 | 0.8218 | 0.0198 | 0.0484 | 0.1246 | 0.0643 | 5.07 |
| F a | 0.5553 | 0.7277 | 0.5460 | 0.0274 | 0.0439 | 0.0787 | 0.0500 | 3.95 |
| F a | 0.4642 | 0.9992 | 0.9372 | 0.0143 | 0.0374 | 0.1018 | 0.0511 | 4.04 |
| F a | 0.6946 | 0.9425 | 0.7724 | 0.0213 | 0.0407 | 0.1043 | 0.0554 | 4.38 |
| F a | 0.9392 | 0.4345 | 0.9627 | 0.0261 | 0.0421 | 0.0615 | 0.0432 | 3.41 |
| F a | 0.5854 | 0.5330 | 0.6936 | 0.0213 | 0.0388 | 0.0584 | 0.0395 | 3.12 |
| F a | 0.5280 | 0.4543 | 0.8622 | 0.0175 | 0.0220 | 0.0604 | 0.0333 | 2.63 |
| F a | 0.2832 | 0.8276 | 0.8063 | 0.0198 | 0.0275 | 0.1346 | 0.0606 | 4.79 |
| Na a | 0.3874 | 0.7242 | 0.2254 | 0.0190 | 0.0234 | 0.0252 | 0.0225 | 1.78 |
| Na a | 0.8906 | 0.7201 | 0.7189 | 0.0218 | 0.0258 | 0.0295 | 0.0257 | 2.03 |
| Sb a | 0.5642 | 0.1006 | 0.1159 | 0.0152 | 0.0183 | 0.0197 | 0.0177 | 1.40 |
| Sb a | 0.0851 | 0.0948 | 0.6143 | 0.0144 | 0.0158 | 0.0200 | 0.0167 | 1.32 |

| T (K) | Mean U of B | Mean U of F | Mean U of Na | Mean U of Sb |
| --- | --- | --- | --- | --- |
| 0 | 0.0043 | 0.0063 | 0.0053 | 0.0019 |
| 100 | 0.0095 | 0.0154 | 0.0095 | 0.0060 |
| 200 | 0.0168 | 0.0285 | 0.0166 | 0.0116 |
| 300 | 0.0244 | 0.0420 | 0.0241 | 0.0172 |
| 400 | 0.0320 | 0.0556 | 0.0318 | 0.0229 |
| 600 | 0.0474 | 0.0830 | 0.0474 | 0.0343 |
| 900 | 0.0707 | 0.1242 | 0.0708 | 0.0514 |

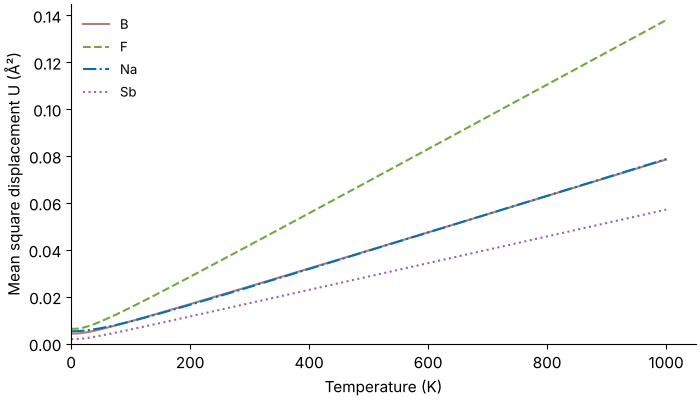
The harmonic mean square displacement along one direction in F2, averaged over directions and over each element's atoms. What remains at 0 K is zero-point motion.

#### The strongest X-ray line, worked through

For 0 1 0, d = 9.4002 Å, so 2θ = 9.40° and sin θ/λ = 0.0532 per Å. Each element's sum is over its atoms in the calculated cell of 44, and holds their phases and thermal factors.

| Element | f (electrons) | Sum, real part | Imaginary part |
| --- | --- | --- | --- |
| B | 4.69 | −1.948 | −0.226 |
| F | 8.79 | −1.327 | −0.738 |
| Na | 10.53 | −0.347 | −1.959 |
| Sb | 49.78 | 1.628 | 1.148 |

Adding f times each sum gives |F| = 63.6 electrons. The line's strength is |F|² times the number of equivalent reflections, 2, times the Lorentz and polarisation factor (1 + cos²2θ)/(sin²θ·cos θ) = 294.9. Neutrons have the same form without the factor 1 + cos²2θ.

#### Lines

From 2θ = 3.1° to 70°, 256 distinct reflections reach 1% of the strongest for X-rays or for neutrons. These are the 150 strongest. Reflections that overlap are listed apart.

| h k l | d (Å) | 2θ (°) | Equivalents | X-ray F (electrons) | X-ray strength (strongest = 100) | Neutron F (fm) | Neutron strength (strongest = 100) |
| --- | --- | --- | --- | --- | --- | --- | --- |
| 0 1 0 | 9.4002 | 9.40 | 2 | 63.6 | 100.0 | 11.7 | 11.0 |
| 0 0 2 | 6.0825 | 14.55 | 2 | 65.8 | 44.2 | 24.7 | 20.7 |
| 0 1 −2 | 5.4554 | 16.23 | 2 | 74.5 | 45.3 | 19.7 | 10.6 |
| 0 1 2 | 4.8172 | 18.40 | 2 | 82.1 | 42.5 | 13.4 | 3.8 |
| 0 2 0 | 4.7001 | 18.87 | 2 | 83.4 | 41.7 | 25.1 | 12.8 |
| 1 0 −1 | 4.3952 | 20.19 | 2 | 117.5 | 72.0 | 75.0 | 100.0 |
| 1 0 1 | 4.3820 | 20.25 | 2 | 110.0 | 62.7 | 19.6 | 6.8 |
| 1 −1 1 | 4.0732 | 21.80 | 2 | 70.0 | 21.8 | 19.1 | 5.6 |
| 1 1 −1 | 4.0338 | 22.02 | 2 | 80.2 | 28.0 | 19.9 | 6.0 |
| 0 2 −2 | 3.9903 | 22.26 | 2 | 89.0 | 33.7 | 28.6 | 12.0 |
| −1 1 1 | 3.9312 | 22.60 | 2 | 142.0 | 83.1 | 50.1 | 35.9 |
| 1 1 1 | 3.8774 | 22.92 | 2 | 59.3 | 14.1 | 7.8 | 0.8 |
| 0 2 2 | 3.4966 | 25.45 | 2 | 135.8 | 59.3 | 72.3 | 59.4 |
| 1 −2 1 | 3.3131 | 26.89 | 2 | 86.3 | 21.3 | 37.0 | 14.0 |
| 1 2 −1 | 3.2654 | 27.29 | 2 | 114.6 | 36.4 | 47.6 | 22.6 |
| −1 2 1 | 3.1578 | 28.24 | 2 | 66.4 | 11.4 | 26.7 | 6.6 |
| 0 3 0 | 3.1334 | 28.46 | 2 | 103.2 | 27.0 | 40.6 | 15.1 |
| 1 2 1 | 3.1070 | 28.71 | 2 | 87.9 | 19.2 | 68.3 | 42.1 |
| 1 0 −3 | 3.0786 | 28.98 | 2 | 62.7 | 9.6 | 38.0 | 12.8 |
| 1 0 3 | 3.0650 | 29.11 | 2 | 88.0 | 18.7 | 32.3 | 9.2 |
| 0 0 4 | 3.0412 | 29.34 | 2 | 62.1 | 9.2 | 28.0 | 6.8 |
| 1 −1 3 | 3.0165 | 29.59 | 2 | 93.4 | 20.4 | 77.0 | 50.6 |
| 0 1 −4 | 3.0159 | 29.60 | 2 | 133.6 | 41.7 | 66.4 | 37.6 |
| 1 1 −3 | 3.0088 | 29.67 | 2 | 85.7 | 17.1 | 34.8 | 10.3 |
| 0 3 −2 | 2.9534 | 30.24 | 2 | 111.1 | 27.5 | 51.9 | 22.1 |
| −1 1 3 | 2.8490 | 31.37 | 2 | 85.2 | 15.0 | 16.2 | 2.0 |
| 1 1 3 | 2.8213 | 31.69 | 2 | 78.3 | 12.3 | 17.7 | 2.3 |
| 0 1 4 | 2.7850 | 32.11 | 2 | 74.6 | 10.9 | 32.1 | 7.6 |
| 0 2 −4 | 2.7277 | 32.81 | 2 | 54.2 | 5.5 | 31.6 | 7.0 |
| 1 −2 3 | 2.7118 | 33.00 | 2 | 103.5 | 19.8 | 46.4 | 15.0 |
| 1 2 −3 | 2.6915 | 33.26 | 2 | 44.2 | 3.5 | 36.5 | 9.1 |
| 0 3 2 | 2.6433 | 33.89 | 2 | 35.5 | 2.2 | 40.2 | 10.7 |
| 1 −3 1 | 2.6301 | 34.06 | 2 | 74.3 | 9.5 | 56.8 | 21.1 |
| 1 3 −1 | 2.5929 | 34.56 | 2 | 69.8 | 8.1 | 17.3 | 1.9 |
| −1 3 1 | 2.5119 | 35.72 | 2 | 23.1 | 0.8 | 53.5 | 17.2 |
| 1 3 1 | 2.4747 | 36.27 | 2 | 40.1 | 2.4 | 22.6 | 3.0 |
| −1 2 3 | 2.4729 | 36.30 | 2 | 43.0 | 2.8 | 24.5 | 3.5 |
| 1 2 3 | 2.4437 | 36.75 | 2 | 59.1 | 5.1 | 31.3 | 5.6 |
| 0 2 4 | 2.4086 | 37.30 | 2 | 82.2 | 9.6 | 32.0 | 5.7 |
| 2 0 0 | 2.3527 | 38.22 | 2 | 79.0 | 8.4 | 6.0 | 0.2 |
| 0 4 0 | 2.3501 | 38.27 | 2 | 54.9 | 4.0 | 10.5 | 0.6 |
| 0 3 −4 | 2.3473 | 38.31 | 2 | 59.1 | 4.6 | 11.3 | 0.7 |
| 1 −3 3 | 2.3268 | 38.66 | 2 | 43.3 | 2.4 | 23.4 | 2.8 |
| 1 3 −3 | 2.3048 | 39.05 | 2 | 48.4 | 3.0 | 50.7 | 13.1 |
| 0 4 −2 | 2.2995 | 39.14 | 2 | 98.0 | 12.2 | 30.1 | 4.6 |
| 0 2 −5 | 2.2913 | 39.29 | 2 | 37.2 | 1.7 | 33.6 | 5.7 |
| 2 −1 0 | 2.2913 | 39.29 | 2 | 54.4 | 3.7 | 4.7 | 0.1 |
| 2 1 0 | 2.2735 | 39.61 | 2 | 75.7 | 7.1 | 26.2 | 3.4 |
| 0 4 1 | 2.2512 | 40.02 | 2 | 40.0 | 1.9 | 30.4 | 4.5 |
| 2 0 −2 | 2.1976 | 41.04 | 2 | 134.1 | 20.5 | 65.1 | 19.8 |
| 2 0 2 | 2.1910 | 41.17 | 2 | 98.2 | 10.9 | 49.1 | 11.2 |
| 1 0 −5 | 2.1651 | 41.68 | 2 | 83.0 | 7.6 | 21.2 | 2.0 |
| 2 −1 2 | 2.1648 | 41.69 | 2 | 66.8 | 4.9 | 10.9 | 0.5 |
| 1 1 −5 | 2.1641 | 41.70 | 2 | 101.5 | 11.4 | 50.5 | 11.6 |
| 1 −1 5 | 2.1638 | 41.71 | 2 | 52.9 | 3.1 | 46.7 | 9.9 |
| 1 0 5 | 2.1573 | 41.84 | 2 | 110.1 | 13.3 | 52.7 | 12.5 |
| 2 1 −2 | 2.1560 | 41.87 | 2 | 63.1 | 4.4 | 16.4 | 1.2 |
| 1 2 4 | 2.1337 | 42.33 | 2 | 35.8 | 1.4 | 31.9 | 4.5 |
| 1 −4 1 | 2.1288 | 42.43 | 2 | 66.2 | 4.6 | 29.6 | 3.9 |
| −2 1 2 | 2.1241 | 42.52 | 2 | 111.0 | 13.0 | 50.6 | 11.2 |
| 2 −2 0 | 2.1179 | 42.66 | 2 | 89.4 | 8.4 | 42.7 | 7.9 |
| 2 1 2 | 2.1041 | 42.95 | 2 | 53.6 | 3.0 | 36.4 | 5.7 |
| 1 4 −1 | 2.1020 | 43.00 | 2 | 135.3 | 18.9 | 53.7 | 12.4 |
| −1 3 3 | 2.1013 | 43.01 | 2 | 97.6 | 9.8 | 80.9 | 28.1 |
| 0 4 2 | 2.0985 | 43.07 | 2 | 112.2 | 12.9 | 52.0 | 11.6 |
| 2 2 0 | 2.0901 | 43.25 | 2 | 71.3 | 5.2 | 32.3 | 4.4 |
| 1 3 3 | 2.0766 | 43.55 | 2 | 108.1 | 11.7 | 42.6 | 7.7 |
| 1 −2 5 | 2.0632 | 43.85 | 2 | 122.4 | 14.8 | 40.1 | 6.7 |
| −1 1 5 | 2.0595 | 43.93 | 2 | 71.3 | 5.0 | 23.5 | 2.3 |
| 0 3 4 | 2.0479 | 44.19 | 2 | 91.2 | 8.1 | 35.7 | 5.2 |
| 1 1 5 | 2.0463 | 44.23 | 2 | 136.6 | 18.0 | 58.3 | 13.9 |
| −1 4 1 | 2.0441 | 44.28 | 2 | 130.9 | 16.5 | 63.4 | 16.4 |
| 0 1 −6 | 2.0398 | 44.38 | 2 | 145.5 | 20.3 | 71.3 | 20.7 |
| 2 −2 2 | 2.0366 | 44.45 | 2 | 57.2 | 3.1 | 57.6 | 13.5 |
| 0 0 6 | 2.0275 | 44.66 | 2 | 81.3 | 6.3 | 35.5 | 5.1 |
| 1 4 1 | 2.0177 | 44.89 | 2 | 77.6 | 5.6 | 50.3 | 10.1 |
| 2 2 −2 | 2.0169 | 44.91 | 2 | 91.8 | 7.9 | 46.0 | 8.4 |
| 0 4 −4 | 1.9951 | 45.42 | 2 | 90.1 | 7.4 | 36.1 | 5.1 |
| 1 −4 3 | 1.9762 | 45.88 | 2 | 105.3 | 9.9 | 80.0 | 24.6 |
| −2 1 3 | 1.9707 | 46.02 | 2 | 39.2 | 1.4 | 28.6 | 3.1 |
| −2 2 2 | 1.9656 | 46.14 | 2 | 85.5 | 6.4 | 14.6 | 0.8 |
| 0 2 −6 | 1.9609 | 46.26 | 2 | 75.0 | 4.9 | 22.6 | 1.9 |
| 1 4 −3 | 1.9570 | 46.36 | 2 | 94.7 | 7.8 | 46.9 | 8.3 |
| 2 2 2 | 1.9387 | 46.82 | 2 | 116.5 | 11.5 | 51.7 | 9.9 |
| 0 1 6 | 1.9287 | 47.08 | 2 | 78.1 | 5.1 | 38.0 | 5.3 |
| 2 −3 0 | 1.8965 | 47.93 | 2 | 83.3 | 5.6 | 58.3 | 12.1 |
| 1 −3 5 | 1.8936 | 48.01 | 2 | 58.9 | 2.8 | 14.2 | 0.7 |
| −1 2 5 | 1.8871 | 48.18 | 2 | 44.1 | 1.6 | 49.8 | 8.8 |
| 1 3 −5 | 1.8837 | 48.27 | 2 | 60.2 | 2.9 | 27.8 | 2.7 |
| 0 5 0 | 1.8800 | 48.38 | 2 | 123.9 | 12.1 | 67.0 | 15.7 |
| 1 2 5 | 1.8719 | 48.60 | 2 | 86.6 | 5.9 | 44.9 | 7.0 |
| 0 5 −2 | 1.8692 | 48.67 | 2 | 107.7 | 9.0 | 45.5 | 7.2 |
| 2 0 −4 | 1.8649 | 48.79 | 2 | 71.4 | 3.9 | 25.9 | 2.3 |
| 2 0 4 | 1.8569 | 49.02 | 2 | 99.3 | 7.6 | 33.1 | 3.8 |
| 2 −1 4 | 1.8558 | 49.05 | 2 | 64.0 | 3.1 | 34.4 | 4.0 |
| 2 1 −4 | 1.8542 | 49.09 | 2 | 86.9 | 5.8 | 41.9 | 6.0 |
| 2 −3 2 | 1.8524 | 49.15 | 2 | 78.4 | 4.7 | 13.9 | 0.7 |
| 2 3 −2 | 1.8283 | 49.84 | 2 | 79.6 | 4.7 | 15.5 | 0.8 |
| 0 3 −6 | 1.8185 | 50.12 | 2 | 84.4 | 5.2 | 51.7 | 8.9 |
| −1 4 3 | 1.7901 | 50.97 | 2 | 68.4 | 3.3 | 13.8 | 0.6 |
| 2 −2 4 | 1.7865 | 51.08 | 2 | 76.2 | 4.0 | 24.7 | 2.0 |
| 0 2 6 | 1.7761 | 51.41 | 2 | 88.6 | 5.4 | 49.9 | 7.9 |
| 1 4 3 | 1.7706 | 51.58 | 2 | 54.4 | 2.0 | 29.2 | 2.7 |
| 1 −5 1 | 1.7694 | 51.61 | 2 | 71.9 | 3.5 | 19.1 | 1.1 |
| 0 4 4 | 1.7483 | 52.28 | 2 | 79.7 | 4.2 | 31.2 | 3.0 |
| 2 3 2 | 1.7437 | 52.43 | 2 | 27.3 | 0.5 | 32.6 | 3.3 |
| 0 5 2 | 1.7311 | 52.84 | 2 | 65.0 | 2.7 | 19.6 | 1.2 |
| −1 5 1 | 1.7079 | 53.62 | 2 | 37.2 | 0.9 | 32.7 | 3.2 |
| 0 5 −4 | 1.7060 | 53.68 | 2 | 73.9 | 3.4 | 14.7 | 0.6 |
| 1 −4 5 | 1.7013 | 53.84 | 2 | 82.7 | 4.2 | 31.1 | 2.8 |
| −1 3 5 | 1.6939 | 54.10 | 2 | 70.0 | 3.0 | 19.1 | 1.1 |
| −2 2 4 | 1.6932 | 54.12 | 2 | 98.5 | 5.9 | 44.0 | 5.6 |
| 1 −5 3 | 1.6902 | 54.22 | 2 | 75.6 | 3.5 | 21.6 | 1.4 |
| 1 5 1 | 1.6889 | 54.27 | 2 | 78.5 | 3.7 | 31.3 | 2.8 |
| 1 3 5 | 1.6794 | 54.60 | 2 | 84.6 | 4.3 | 45.9 | 6.1 |
| 2 −3 4 | 1.6692 | 54.97 | 2 | 81.4 | 3.9 | 35.9 | 3.7 |
| 2 −4 2 | 1.6565 | 55.42 | 2 | 82.8 | 4.0 | 56.1 | 8.8 |
| 2 3 −4 | 1.6543 | 55.50 | 2 | 109.4 | 6.9 | 54.5 | 8.3 |
| 2 4 0 | 1.6491 | 55.69 | 2 | 75.6 | 3.3 | 43.8 | 5.4 |
| 1 1 −7 | 1.6426 | 55.93 | 2 | 73.5 | 3.1 | 31.1 | 2.7 |
| 1 −1 7 | 1.6410 | 55.99 | 2 | 107.0 | 6.5 | 69.2 | 13.2 |
| 2 4 −2 | 1.6327 | 56.30 | 2 | 80.6 | 3.6 | 38.1 | 4.0 |
| 1 0 −7 | 1.6326 | 56.31 | 2 | 78.8 | 3.5 | 34.6 | 3.3 |
| 1 −2 7 | 1.6056 | 57.34 | 2 | 46.3 | 1.1 | 32.8 | 2.9 |
| 1 2 −7 | 1.6039 | 57.41 | 2 | 70.5 | 2.7 | 37.6 | 3.8 |
| 0 6 0 | 1.5667 | 58.90 | 2 | 78.5 | 3.1 | 23.8 | 1.5 |
| 2 4 2 | 1.5535 | 59.45 | 2 | 39.4 | 0.8 | 35.2 | 3.1 |
| 2 1 −6 | 1.5419 | 59.94 | 2 | 86.5 | 3.6 | 48.5 | 5.9 |
| 1 −3 7 | 1.5301 | 60.46 | 2 | 81.5 | 3.2 | 47.7 | 5.6 |
| 1 −5 5 | 1.5167 | 61.05 | 2 | 97.9 | 4.5 | 67.9 | 11.1 |
| 1 4 5 | 1.4967 | 61.95 | 2 | 80.2 | 2.9 | 42.6 | 4.3 |
| −1 2 7 | 1.4871 | 62.39 | 2 | 74.3 | 2.5 | 36.2 | 3.1 |
| 2 −5 0 | 1.4807 | 62.69 | 2 | 75.5 | 2.5 | 40.4 | 3.8 |
| −3 2 1 | 1.4772 | 62.86 | 2 | 60.3 | 1.6 | 36.6 | 3.1 |
| 2 −5 2 | 1.4744 | 62.99 | 2 | 69.9 | 2.1 | 33.8 | 2.6 |
| 3 0 −3 | 1.4651 | 63.44 | 2 | 53.2 | 1.2 | 35.6 | 2.9 |
| 3 0 3 | 1.4607 | 63.65 | 2 | 96.8 | 4.0 | 52.9 | 6.4 |
| −1 6 1 | 1.4603 | 63.67 | 2 | 70.3 | 2.1 | 37.6 | 3.2 |
| 3 1 −3 | 1.4550 | 63.93 | 2 | 76.2 | 2.4 | 34.6 | 2.7 |
| 2 5 −2 | 1.4529 | 64.04 | 2 | 80.4 | 2.7 | 51.3 | 5.9 |
| 2 −3 6 | 1.4427 | 64.54 | 2 | 32.8 | 0.4 | 50.7 | 5.7 |
| −3 1 3 | 1.4403 | 64.67 | 2 | 49.2 | 1.0 | 51.6 | 5.9 |
| 3 1 3 | 1.4295 | 65.21 | 2 | 75.4 | 2.3 | 44.7 | 4.4 |
| 3 2 −3 | 1.4122 | 66.11 | 2 | 63.8 | 1.6 | 49.8 | 5.3 |
| 2 −5 4 | 1.3894 | 67.34 | 2 | 37.2 | 0.5 | 38.7 | 3.1 |
| 1 3 7 | 1.3719 | 68.32 | 2 | 38.2 | 0.5 | 56.1 | 6.5 |
| 0 7 −2 | 1.3504 | 69.56 | 2 | 50.7 | 0.9 | 36.8 | 2.7 |
| −1 6 3 | 1.3470 | 69.76 | 2 | 75.5 | 2.0 | 39.5 | 3.1 |
| −1 5 5 | 1.3462 | 69.81 | 2 | 59.9 | 1.3 | 38.9 | 3.0 |
| 3 3 −3 | 1.3446 | 69.90 | 2 | 72.6 | 1.8 | 41.6 | 3.5 |

### Limits

As a test, six supercells were drawn from the harmonic phonons' own distribution of displacements, with zero-point motion. This is the rms force that the harmonic constants miss in them, as a share of the whole, at the first of 100, 300 and 600 K where it passes 40%. The test's supercell is smaller than the phonons', and has harmonic constants of its own. A large share need not shift an element's mean frequency much.

| T (K) | All atoms of F2 | B | F | Na | Sb |
| --- | --- | --- | --- | --- | --- |
| 300 | 53% | 33% | 63% | 53% | 33% |

Texture, absorption, anomalous scattering and diffuse scattering are left out. No thermal expansion could be calculated for F2, so its cell is the static one, and a warm sample's lines would shift. Each ordering is periodic, so lines that come only from its order would be weaker, broader or absent in a disordered sample. Neutrons are strongly absorbed by natural B, and that absorption is left out. With the force constants interpolated between the supercell's own wave vectors, F2 has imaginary modes down to 0.40i THz, which are left out of any sum that meets them. At q = (1/21, −2/21, 1/7) in the conventional cell's reciprocal axes, interpolation gives 0.40i THz, and a supercell that holds that wave vector gives 0.31 THz. So that mode is an artefact of the interpolation. False softness tends to overstate the atoms' thermal motion, and makes other values that hang on the lowest modes less sure. In F2 53% of the rms force at 300 K isn't harmonic, so its values at that temperature and above are rough. No separate long-range electric term is added to the phonons, so the splitting of longitudinal from transverse optical modes is missing at Γ and rough near it.

## Local structure and the atoms' vibrations of polymorph F2

The phonons here are calculated in the learned interatomic potential that was used for the structure search.

Total scattering and X-ray absorption fine structure see distances between atoms, blurred by vibration. Neighbours tend to move together, so the blur is less than their separate motions would give. For two atoms joined by the unit vector d, the mean square relative displacement is σ² = d·U₁·d + d·U₂·d − 2⟨(d·u₁)(d·u₂)⟩, where U is an atom's own mean square displacement and the last term is summed over all the phonons with their phases.

Polymorph F2's values are those of ordering F2-1 (P1, 44 atoms) alone. It stands for 100% of the weight at 300 K, which is its own and that of any other orderings that weren't calculated and are assigned to it. It is periodic, so disorder among the sites isn't included.

### Polymorph F2

The phonons are the learned potential's, from a supercell of 2728 atoms and a mesh of 12×6×4 wave vectors. Distances are those of its static structure, with no thermal expansion.

#### Near contacts

Each row is a set of contacts that symmetry makes equal, in the first shell of its two elements. Two elements are listed if their shortest distance is within 1.25 times the larger of their nearest-neighbour distances. A shell ends at the widest gap in their distances that begins within 1.35 times the shortest. σ² is in Å². The last column is the share of the two atoms' separate motion at 300 K that their moving together removes.

| Pair | Length (Å) | In the primitive cell | σ² at 20 K | σ² at 100 K | σ² at 200 K | σ² at 300 K | σ² at 450 K | σ² at 600 K | Correlation |
| --- | --- | --- | --- | --- | --- | --- | --- | --- | --- |
| B–F | 1.309 | 1 | 0.0018 | 0.0018 | 0.0018 | 0.0018 | 0.0019 | 0.0020 | 97% |
| B–F | 1.310 | 1 | 0.0018 | 0.0018 | 0.0018 | 0.0019 | 0.0019 | 0.0020 | 96% |
| B–F | 1.312 | 1 | 0.0018 | 0.0018 | 0.0018 | 0.0019 | 0.0019 | 0.0021 | 97% |
| B–F | 1.313 | 1 | 0.0018 | 0.0018 | 0.0019 | 0.0019 | 0.0019 | 0.0021 | 96% |
| B–F | 1.313 | 1 | 0.0018 | 0.0018 | 0.0018 | 0.0019 | 0.0019 | 0.0021 | 96% |
| B–F | 1.314 | 1 | 0.0018 | 0.0018 | 0.0019 | 0.0019 | 0.0019 | 0.0021 | 96% |
| B–F | 1.351 | 1 | 0.0021 | 0.0021 | 0.0021 | 0.0022 | 0.0023 | 0.0025 | 96% |
| B–F | 1.355 | 1 | 0.0021 | 0.0021 | 0.0022 | 0.0022 | 0.0023 | 0.0026 | 96% |
| B–F | 1.357 | 1 | 0.0021 | 0.0021 | 0.0021 | 0.0022 | 0.0023 | 0.0025 | 96% |
| B–F | 1.359 | 1 | 0.0022 | 0.0022 | 0.0022 | 0.0023 | 0.0025 | 0.0027 | 96% |
| B–F | 1.359 | 1 | 0.0021 | 0.0021 | 0.0022 | 0.0022 | 0.0023 | 0.0025 | 96% |
| B–F | 1.360 | 1 | 0.0022 | 0.0022 | 0.0023 | 0.0023 | 0.0025 | 0.0028 | 96% |
| B–F | 1.362 | 1 | 0.0022 | 0.0022 | 0.0022 | 0.0022 | 0.0024 | 0.0026 | 96% |
| B–F | 1.365 | 1 | 0.0022 | 0.0022 | 0.0023 | 0.0023 | 0.0025 | 0.0028 | 96% |
| B–F | 1.365 | 1 | 0.0022 | 0.0022 | 0.0022 | 0.0022 | 0.0024 | 0.0026 | 96% |
| B–F | 1.365 | 1 | 0.0022 | 0.0022 | 0.0022 | 0.0022 | 0.0024 | 0.0026 | 95% |
| B–F | 1.366 | 1 | 0.0022 | 0.0022 | 0.0023 | 0.0023 | 0.0025 | 0.0028 | 97% |
| B–F | 1.367 | 1 | 0.0022 | 0.0022 | 0.0023 | 0.0023 | 0.0025 | 0.0028 | 95% |
| B–F | 1.367 | 1 | 0.0022 | 0.0022 | 0.0023 | 0.0023 | 0.0025 | 0.0028 | 95% |
| B–F | 1.367 | 1 | 0.0022 | 0.0022 | 0.0022 | 0.0023 | 0.0024 | 0.0027 | 95% |
| B–F | 1.368 | 1 | 0.0022 | 0.0022 | 0.0022 | 0.0023 | 0.0024 | 0.0027 | 96% |
| B–F | 1.373 | 1 | 0.0022 | 0.0022 | 0.0023 | 0.0023 | 0.0025 | 0.0027 | 96% |
| B–F | 1.409 | 1 | 0.0026 | 0.0027 | 0.0028 | 0.0030 | 0.0034 | 0.0039 | 92% |
| B–F | 1.414 | 1 | 0.0027 | 0.0027 | 0.0029 | 0.0030 | 0.0035 | 0.0040 | 90% |
| B–F | 1.442 | 1 | 0.0029 | 0.0030 | 0.0032 | 0.0035 | 0.0040 | 0.0047 | 90% |
| B–F | 1.453 | 1 | 0.0031 | 0.0031 | 0.0033 | 0.0036 | 0.0042 | 0.0050 | 89% |
| B–F | 1.517 | 1 | 0.0037 | 0.0038 | 0.0040 | 0.0045 | 0.0055 | 0.0066 | 91% |
| B–F | 1.519 | 1 | 0.0038 | 0.0039 | 0.0041 | 0.0046 | 0.0056 | 0.0068 | 89% |
| B–F | 1.548 | 1 | 0.0042 | 0.0042 | 0.0046 | 0.0052 | 0.0065 | 0.0080 | 86% |
| B–F | 1.558 | 1 | 0.0044 | 0.0046 | 0.0050 | 0.0059 | 0.0074 | 0.0092 | 86% |
| Na–F | 2.282 | 1 | 0.0066 | 0.0083 | 0.0125 | 0.0175 | 0.0252 | 0.0331 | 64% |
| Na–F | 2.299 | 1 | 0.0064 | 0.0082 | 0.0126 | 0.0175 | 0.0253 | 0.0332 | 56% |
| Na–F | 2.300 | 1 | 0.0068 | 0.0085 | 0.0129 | 0.0180 | 0.0260 | 0.0342 | 62% |
| Na–F | 2.307 | 1 | 0.0066 | 0.0084 | 0.0128 | 0.0178 | 0.0257 | 0.0338 | 59% |
| Na–F | 2.326 | 1 | 0.0072 | 0.0097 | 0.0153 | 0.0216 | 0.0315 | 0.0415 | 59% |
| Na–F | 2.341 | 1 | 0.0078 | 0.0103 | 0.0161 | 0.0228 | 0.0332 | 0.0437 | 60% |
| Na–F | 2.342 | 1 | 0.0077 | 0.0106 | 0.0169 | 0.0239 | 0.0348 | 0.0460 | 65% |
| Na–F | 2.345 | 1 | 0.0076 | 0.0100 | 0.0157 | 0.0222 | 0.0323 | 0.0426 | 57% |
| Na–F | 2.363 | 1 | 0.0076 | 0.0097 | 0.0150 | 0.0211 | 0.0306 | 0.0403 | 64% |
| Na–F | 2.391 | 1 | 0.0078 | 0.0102 | 0.0159 | 0.0225 | 0.0327 | 0.0431 | 56% |
| Na–F | 2.435 | 1 | 0.0084 | 0.0119 | 0.0195 | 0.0278 | 0.0408 | 0.0539 | 46% |
| Na–F | 2.468 | 1 | 0.0089 | 0.0139 | 0.0233 | 0.0335 | 0.0493 | 0.0652 | 29% |
| Na–F | 2.492 | 1 | 0.0094 | 0.0147 | 0.0252 | 0.0365 | 0.0538 | 0.0713 | 38% |
| Na–F | 2.515 | 1 | 0.0094 | 0.0156 | 0.0271 | 0.0393 | 0.0580 | 0.0769 | 26% |
| Na–F | 2.516 | 1 | 0.0096 | 0.0158 | 0.0270 | 0.0390 | 0.0575 | 0.0762 | 19% |
| Na–F | 2.628 | 1 | 0.0114 | 0.0212 | 0.0381 | 0.0558 | 0.0827 | 0.1098 | 12% |
| Sb–F | 1.889 | 1 | 0.0017 | 0.0017 | 0.0017 | 0.0019 | 0.0023 | 0.0027 | 95% |
| Sb–F | 1.890 | 1 | 0.0017 | 0.0017 | 0.0017 | 0.0019 | 0.0023 | 0.0027 | 95% |
| Sb–F | 1.920 | 1 | 0.0018 | 0.0018 | 0.0019 | 0.0021 | 0.0026 | 0.0032 | 94% |
| Sb–F | 1.922 | 1 | 0.0018 | 0.0018 | 0.0019 | 0.0022 | 0.0027 | 0.0033 | 94% |
| Sb–F | 2.212 | 1 | 0.0038 | 0.0047 | 0.0069 | 0.0096 | 0.0137 | 0.0180 | 74% |
| Sb–F | 2.238 | 1 | 0.0039 | 0.0051 | 0.0078 | 0.0108 | 0.0156 | 0.0205 | 68% |
| Sb–F | 2.300 | 1 | 0.0039 | 0.0056 | 0.0090 | 0.0127 | 0.0184 | 0.0243 | 63% |
| Sb–F | 2.343 | 1 | 0.0042 | 0.0067 | 0.0112 | 0.0161 | 0.0235 | 0.0311 | 61% |

Where a shell is narrow, a measurement sees its thermal σ² and the static variance of its lengths added together. By kind, and split at any gap of over 0.2 Å, these are:

| Pair | Contacts in the primitive cell | Mean length (Å) | Static variance (Å²) | Thermal σ² at 20 K (Å²) | At 300 K | Range of lengths (Å) | Range of σ² at 300 K |
| --- | --- | --- | --- | --- | --- | --- | --- |
| B–F | 30 | 1.385 | 0.0047 | 0.0024 | 0.0027 | 1.309 to 1.558 | 0.0018 to 0.0059 |
| Na–F | 16 | 2.397 | 0.0095 | 0.0081 | 0.0273 | 2.282 to 2.628 | 0.0175 to 0.0558 |
| Sb–F from 1.89 Å | 4 | 1.905 | 0.0002 | 0.0017 | 0.0020 | 1.889 to 1.922 | 0.0019 to 0.0022 |
| Sb–F from 2.21 Å | 4 | 2.273 | 0.0026 | 0.0039 | 0.0123 | 2.212 to 2.343 | 0.0096 to 0.0161 |

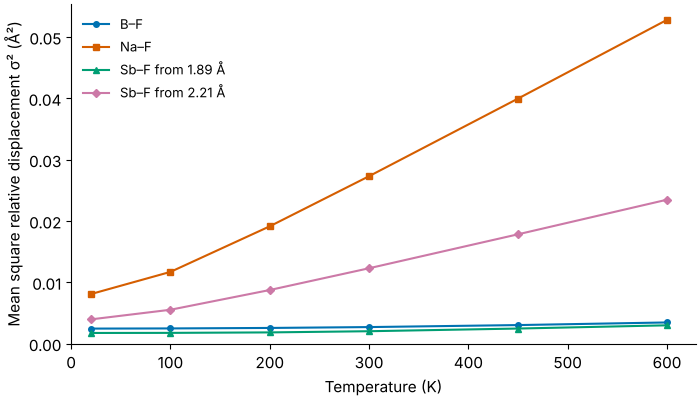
The mean σ² of each kind of near contact in F2. A stiff bond has a small value that rises slowly.

#### Pair distribution

Every pair within 13.5 Å adds a Gaussian of variance σ² at its distance. With ρᵢⱼ(r) the pairs of two elements per Å and per atom, each counted from both of its atoms, ρ the atoms per Å³ and w an element's weight, G(r) = Σ wᵢ·wⱼ·ρᵢⱼ(r)/(⟨w⟩²·r) − 4πr·ρ. Here ρ = 1/12.844. For X-rays w is taken as the atomic number, and for neutrons it is the natural element's scattering length in pymatgen's table. At 300 K, in 1/Å²:

| r (Å) | X-rays | neutrons |
| --- | --- | --- |
| 1.20 | −1.14 | −1.09 |
| 1.30 | 0.40 | 2.63 |
| 1.40 | 0.47 | 2.92 |
| 1.50 | −1.01 | −0.41 |
| 1.60 | −1.38 | −1.14 |
| 1.70 | −1.64 | −1.61 |
| 1.80 | −1.45 | −1.68 |
| 1.90 | 1.64 | −1.00 |
| 2.00 | −1.34 | −1.76 |
| 2.10 | −1.30 | −1.65 |
| 2.20 | 1.17 | 0.97 |
| 2.30 | 3.39 | 3.90 |
| 2.40 | 0.09 | −0.19 |
| 2.50 | −0.61 | −0.92 |
| 2.60 | −0.15 | −0.33 |
| 2.70 | 0.12 | 0.17 |
| 2.80 | −0.05 | 0.27 |
| 2.90 | −0.29 | 0.12 |
| 3.00 | −0.47 | −0.06 |
| 3.10 | −0.69 | −0.26 |
| 3.20 | −0.98 | −0.47 |
| 3.30 | −1.14 | −0.58 |
| 3.40 | −1.18 | −0.59 |
| 3.50 | −1.21 | −0.56 |
| 3.60 | −1.08 | −0.43 |
| 3.70 | −0.79 | −0.20 |
| 3.80 | −0.61 | −0.05 |
| 3.90 | −0.51 | −0.02 |
| 4.00 | −0.30 | 0.03 |
| 4.10 | 0.07 | 0.15 |
| 4.20 | 0.55 | 0.36 |
| 4.30 | 1.11 | 0.64 |
| 4.40 | 1.64 | 0.91 |
| 4.50 | 1.85 | 0.99 |
| 4.60 | 1.72 | 0.85 |
| 4.70 | 1.66 | 0.68 |
| 4.80 | 1.57 | 0.53 |
| 4.90 | 1.13 | 0.31 |
| 5.00 | 0.46 | 0.03 |
| 5.10 | −0.10 | −0.23 |
| 5.20 | −0.46 | −0.41 |
| 5.30 | −0.68 | −0.51 |
| 5.40 | −0.81 | −0.56 |
| 5.50 | −0.89 | −0.56 |
| 5.60 | −0.95 | −0.51 |
| 5.70 | −1.02 | −0.45 |
| 5.80 | −1.08 | −0.44 |
| 5.90 | −1.12 | −0.48 |
| 6.00 | −1.11 | −0.50 |
| 6.10 | −1.02 | −0.45 |
| 6.20 | −0.83 | −0.31 |
| 6.30 | −0.41 | −0.05 |
| 6.40 | 0.43 | 0.35 |
| 6.50 | 1.62 | 0.85 |
| 6.60 | 2.52 | 1.23 |
| 6.70 | 2.53 | 1.31 |
| 6.80 | 1.94 | 1.11 |
| 6.90 | 1.29 | 0.77 |
| 7.00 | 0.74 | 0.41 |
| 7.10 | 0.24 | 0.08 |
| 7.20 | −0.22 | −0.18 |
| 7.30 | −0.58 | −0.33 |
| 7.40 | −0.82 | −0.38 |
| 7.50 | −0.93 | −0.37 |
| 7.60 | −0.95 | −0.34 |
| 7.70 | −0.92 | −0.32 |
| 7.80 | −0.89 | −0.33 |
| 7.90 | −0.86 | −0.34 |
| 8.00 | −0.87 | −0.38 |

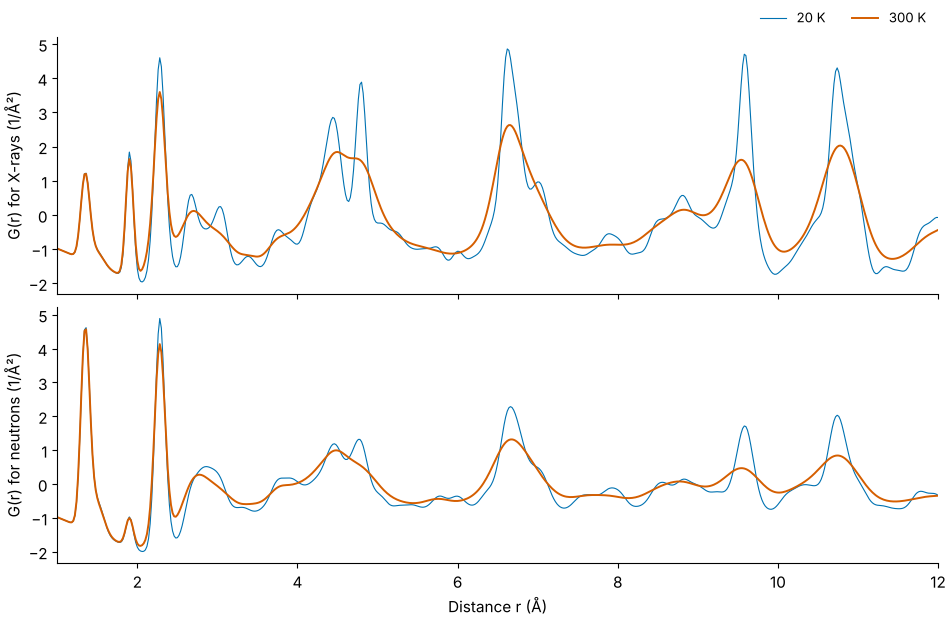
The reduced pair distribution function of F2 at 20 and 300 K, weighted for X-rays and for neutrons. The peaks' widths come from harmonic vibration alone, with no instrument's blur.

#### Kinetic energies and isotopes

An atom's kinetic energy K is half of its share of every mode's energy, and its mean force constant is its mass times its mean square angular frequency. K exceeds the classical 3kT/2 by an amount that, when hot, goes as the force constant over the mass, so among one element's sites the stiffest draws the heavy isotopes most. Modes too soft to count elsewhere are given their classical energy here. For a nominal isotope one unit heavier than the element's mean mass m, whether or not it has one, ln β = (K/kT − 3/2)/(m + 1), to first order in the mass. For the first site below at 300 K that is (90.217/25.852 − 1.5)/(10.81 + 1) = 168.48×10⁻³. Between two phases at equilibrium the difference of their 1000 ln β is the vibrational part of the fractionation, per thousand. In the heaviest elements the nucleus's size matters more.

| Element | Atoms | Nearest neighbour (Å) | K at 20 K (meV) | K at 300 K | K at 600 K | Force constant (N/m) | 1000 ln β at 300 K | At 600 K |
| --- | --- | --- | --- | --- | --- | --- | --- | --- |
| B | 1 | 1.355 | 84.186 | 90.217 | 110.154 | 628 | 168.48 | 53.39 |
| B | 1 | 1.310 | 87.167 | 95.086 | 115.131 | 755 | 184.43 | 61.54 |
| B | 1 | 1.362 | 85.054 | 90.763 | 110.376 | 630 | 170.27 | 53.75 |
| B | 1 | 1.359 | 85.322 | 90.444 | 109.775 | 613 | 169.22 | 52.76 |
| B | 1 | 1.351 | 83.737 | 89.896 | 109.973 | 625 | 167.43 | 53.09 |
| B | 1 | 1.309 | 87.029 | 95.001 | 115.071 | 753 | 184.15 | 61.44 |
| B | 1 | 1.357 | 85.042 | 90.716 | 110.365 | 630 | 170.12 | 53.73 |
| B | 1 | 1.367 | 85.516 | 90.609 | 109.829 | 613 | 169.76 | 52.85 |
| F | 1 | 1.365 | 33.435 | 52.143 | 85.249 | 247 | 25.85 | 7.44 |
| F | 1 | 1.367 | 32.189 | 51.732 | 85.017 | 240 | 25.06 | 7.22 |
| F | 1 | 1.362 | 33.780 | 52.628 | 85.587 | 259 | 26.79 | 7.77 |
| F | 1 | 1.453 | 32.905 | 50.244 | 83.805 | 195 | 22.18 | 6.04 |
| F | 1 | 1.889 | 27.231 | 47.595 | 82.339 | 149 | 17.05 | 4.63 |
| F | 1 | 1.920 | 27.803 | 47.428 | 82.208 | 144 | 16.73 | 4.50 |
| F | 1 | 1.313 | 33.113 | 53.403 | 86.400 | 294 | 28.29 | 8.55 |
| F | 1 | 1.310 | 32.362 | 53.382 | 86.428 | 296 | 28.25 | 8.58 |
| F | 1 | 1.355 | 32.956 | 52.356 | 85.456 | 256 | 26.26 | 7.64 |
| F | 1 | 1.312 | 34.716 | 53.870 | 86.644 | 302 | 29.19 | 8.79 |
| F | 1 | 1.414 | 31.160 | 50.187 | 83.905 | 200 | 22.07 | 6.14 |
| F | 1 | 1.368 | 33.358 | 52.390 | 85.415 | 253 | 26.33 | 7.60 |
| F | 1 | 1.359 | 33.885 | 52.674 | 85.613 | 260 | 26.88 | 7.79 |
| F | 1 | 1.365 | 33.693 | 52.532 | 85.513 | 257 | 26.60 | 7.70 |
| F | 1 | 1.517 | 37.413 | 52.887 | 85.261 | 240 | 27.29 | 7.45 |
| F | 1 | 1.359 | 33.739 | 52.725 | 85.661 | 262 | 26.98 | 7.84 |
| F | 1 | 1.366 | 32.862 | 52.014 | 85.174 | 245 | 25.60 | 7.37 |
| F | 1 | 1.367 | 33.102 | 52.036 | 85.180 | 245 | 25.64 | 7.37 |
| F | 1 | 1.357 | 34.289 | 52.850 | 85.734 | 265 | 27.22 | 7.91 |
| F | 1 | 1.442 | 32.491 | 50.238 | 83.832 | 196 | 22.17 | 6.07 |
| F | 1 | 1.890 | 27.574 | 47.659 | 82.369 | 149 | 17.18 | 4.65 |
| F | 1 | 1.922 | 27.730 | 47.364 | 82.172 | 143 | 16.61 | 4.46 |
| F | 1 | 1.313 | 32.422 | 53.247 | 86.315 | 291 | 27.99 | 8.47 |
| F | 1 | 1.314 | 34.583 | 53.734 | 86.550 | 298 | 28.93 | 8.70 |
| F | 1 | 1.351 | 32.790 | 52.447 | 85.540 | 259 | 26.44 | 7.72 |
| F | 1 | 1.309 | 32.024 | 53.323 | 86.397 | 295 | 28.13 | 8.55 |
| F | 1 | 1.409 | 30.931 | 50.231 | 83.951 | 202 | 22.15 | 6.18 |
| F | 1 | 1.373 | 32.995 | 52.174 | 85.259 | 247 | 25.91 | 7.45 |
| F | 1 | 1.360 | 33.933 | 52.614 | 85.569 | 259 | 26.76 | 7.75 |
| F | 1 | 1.365 | 33.506 | 52.491 | 85.495 | 256 | 26.52 | 7.68 |
| F | 1 | 1.519 | 36.389 | 52.306 | 84.935 | 230 | 26.17 | 7.14 |
| F | 1 | 1.367 | 33.290 | 52.431 | 85.448 | 254 | 26.41 | 7.63 |
| Na | 1 | 2.299 | 15.619 | 41.060 | 78.719 | 43 | 3.68 | 0.94 |
| Na | 1 | 2.282 | 15.378 | 41.030 | 78.704 | 42 | 3.63 | 0.93 |
| Sb | 1 | 1.889 | 13.574 | 41.939 | 79.261 | 339 | 1.00 | 0.27 |
| Sb | 1 | 1.890 | 13.621 | 41.927 | 79.253 | 338 | 0.99 | 0.27 |

### Limits

As a test, six supercells were drawn from the harmonic phonons' own distribution of displacements, with zero-point motion. This is the rms force that the harmonic constants miss in them, as a share of the whole, at the first of 100, 300 and 600 K where it passes 40%. The test's supercell is smaller than the phonons', and has harmonic constants of its own. A large share need not shift an element's mean frequency much.

| T (K) | All atoms of F2 | B | F | Na | Sb |
| --- | --- | --- | --- | --- | --- |
| 300 | 53% | 33% | 63% | 53% | 33% |

The motion is harmonic, so the peaks are symmetric. These values have no error bar of their own. With the force constants interpolated between the supercell's own wave vectors, F2 has imaginary modes down to 0.40i THz, which are left out of any sum that meets them. At q = (1/21, −2/21, 1/7) in the conventional cell's reciprocal axes, interpolation gives 0.40i THz, and a supercell that holds that wave vector gives 0.31 THz. So that mode is an artefact of the interpolation. False softness tends to overstate the atoms' thermal motion, and makes other values that hang on the lowest modes less sure. In F2 53% of the rms force at 300 K isn't harmonic, so its values at that temperature and above are rough. No separate long-range electric term is added to the phonons, so the splitting of longitudinal from transverse optical modes is missing at Γ and rough near it. Neutrons are strongly absorbed by natural B, and that absorption is left out.
